# Simulated properties of VXe2Se3N, polymorph S8

The nominal charges in VXe2Se3N are V +5, Xe +2, Se -2 and N -3. A structure search gave the polymorphs and their orderings their names. “The learned potential” is the interatomic potential of that search. Our DFT code, like VASP, is a plane-wave DFT code. These logs supplement a report on the compound, whose other calculations supply the inputs that aren't derived here.

S8, an ordered state, as relaxed in r²SCAN+rVV10 with no U, in fractional coordinates:
P1; a 6.772, b 11.602, c 23.664, α 87.4, β 83.2, γ 73.9
V 0.843 0.158 0.363
V 0.054 0.353 0.231
V 0.376 0.158 0.361
V 0.259 0.911 0.249
V 0.578 0.715 0.379
V 0.791 0.911 0.247
V 0.043 0.715 0.381
V 0.589 0.354 0.229
Se 0.276 0.485 0.182
Se 0.979 0.928 0.330
Se 0.621 0.066 0.436
Se 0.348 0.699 0.304
Se 0.385 0.282 0.160
Se 0.249 0.786 0.451
Se 0.761 0.507 0.199
Se 0.488 0.926 0.326
Se 0.128 0.065 0.428
Se 0.146 0.142 0.284
Se 0.901 0.245 0.167
Se 0.032 0.271 0.421
Se 0.014 0.003 0.174
Se 0.284 0.370 0.307
Se 0.354 0.583 0.429
Se 0.655 0.140 0.280
Se 0.111 0.784 0.191
Se 0.524 0.285 0.419
Se 0.505 0.002 0.182
Se 0.776 0.368 0.313
Se 0.871 0.561 0.411
Se 0.857 0.700 0.298
Se 0.602 0.797 0.190
Se 0.732 0.824 0.443
Xe 0.568 0.603 0.577
Xe 0.760 0.125 0.028
Xe 0.161 0.400 0.567
Xe 0.613 0.764 0.889
Xe 0.799 0.350 0.882
Xe 0.571 0.542 0.037
Xe 0.349 0.981 0.582
Xe 0.027 0.972 0.874
Xe 0.270 0.774 0.727
Xe 0.170 0.339 0.013
Xe 0.748 0.197 0.582
Xe 0.864 0.565 0.732
Xe 0.671 0.981 0.733
Xe 0.969 0.751 0.033
Xe 0.080 0.193 0.724
Xe 0.215 0.560 0.872
N 0.339 0.976 0.015
N 0.444 0.412 0.708
N 0.503 0.347 0.742
N 0.382 0.904 0.047
N 0.453 0.123 0.888
N 0.971 0.752 0.602
N 0.919 0.840 0.581
N 0.377 0.198 0.861
V has 7 or 8 Se at 2.42–2.72 Å; N–N contacts of 1.10 Å; Se–Se contacts of 2.29–2.71 Å.
By those neighbours, the V polyhedra share corners, edges and faces with one another and form chains; no two Xe share an anion. All the bonds between cations and anions together form isolated groups and chains.

A calculation below may use another cell or other axes, or relax the structure again.

## Magnetism of VXe2Se3N, polymorph S8

These runs are our DFT code's, and start from VASP's structure. Unless another functional is named they are based on r²SCAN, with a Hubbard U where the polymorph has one.

These runs look for the magnetic ground state. They fix a Hubbard U, try several fillings of the open shells, and go on to compare spin orders where there are any to compare.

Starting structure, polymorph S8, from a relaxation in r²SCAN+rVV10 that was later run again
atoms  volume (Å³ an atom)
56     31.394

The state that goes on, after relaxation of the cell and atoms in r²SCAN+D4, polymorph S8
state    atoms  volume (Å³ an atom)  space group  E (eV)         gap (eV)  moments (μB)
start 1  56     32.898               P1           -244533.86256  0.0       V +0.72,+0.91,+0.82,+0.81,+0.92,+0.74,+0.89,+0.90 Se |m| 0.03 to 0.20

The primitive cell to which the supercells and wavevectors below refer, and its spins, polymorph S8
a =   6.7784  -0.0088   0.0146  (Å; length 6.778)
b =   3.2805  11.2706   0.0457  (Å; length 11.738)
c =   3.0815   0.3789  24.1135  (Å; length 24.313)
element  fractional position   moment (μB)
V        0.8421 0.1579 0.3613  +0.72
V        0.0559 0.3539 0.2330  +0.91
V        0.3744 0.1583 0.3599  +0.82
V        0.2612 0.9151 0.2505  +0.81
V        0.5782 0.7198 0.3775  +0.92
V        0.7937 0.9154 0.2489  +0.74
V        0.0418 0.7198 0.3793  +0.89
V        0.5921 0.3541 0.2313  +0.90

The order that is called the lowest from here on, polymorph S8
uduudduududduudd in 200/010/001
By total energy a primitive cell, a run in another supercell lies below it, because the two supercells' parallel starts differ by more than its lead over that run. That can come from their k-meshes, or from a parallel start trapped in a higher state, which would flatter its supercell's orders, so this order may not be the lowest.

The lowest order after its own relaxation in r²SCAN+D4, polymorph S8. A supercell has its own k-mesh, so this energy doesn't compare with the primitive cell's
state         atoms  volume (Å³ an atom)  space group  E (eV)         gap (eV)  moments (μB)
lowest order  112    32.839               P1           -489067.84244  0.0       V |m| 0.78 to 0.97 Se |m| 0.00 to 0.18



Our DFT code, the lowest of the runs with spin–orbit coupling, polymorph S8. Fully relativistic potentials give this energy a zero of its own
Magnetization: |M| = 0.0000 μB,  M = (-0.0000, -0.0000, -0.0000) μB
E sigma→0 (E₀):  -488916.174692 eV

### Limits

An order is the lowest only among the collinear ones that were tried, and on the one state of the open shells that they started from. Any temperature is for classical spins with fitted couplings. For an open f shell that isn't half filled, those leave out the shell's large anisotropy, and the temperature is no prediction.

## Powder patterns and thermal motion of polymorph S8

DFT here is VASP in r²SCAN+rVV10.

The phonons here are calculated in the learned interatomic potential that was used for the structure search.

A powder pattern is how a laboratory would recognise the phase. The lines' places follow from the cell by Bragg's law, λ = 2d sin θ, and their strengths from the structure factor F = Σ f·exp(−2π² g·U·g)·exp(2πi g·r), summed over the atoms. Here g is the reciprocal vector of length 1/d, r an atom's place, U its tensor of mean square displacements, and f its scattering strength. For X-rays f starts at the atomic number and falls with sin θ/λ, and for neutrons it's a fixed length, which doesn't grow with the atomic number. Both come from standard tables for neutral, natural atoms. The wavelength is set to λ = 1.5406 Å (copper Kα₁) throughout.

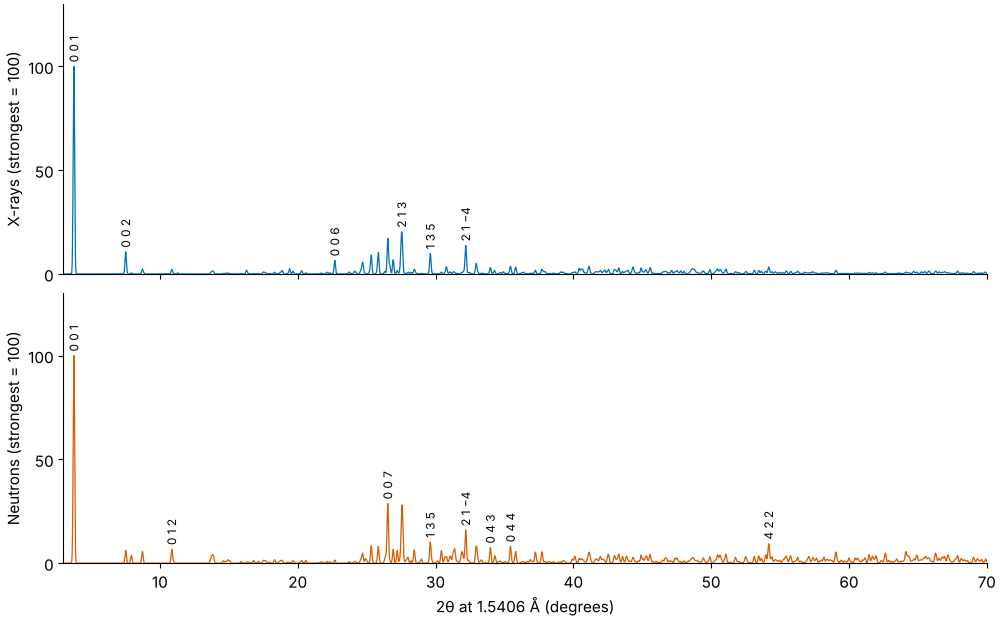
The calculated powder pattern of S8, for X-rays (top) and neutrons (bottom). Lines are given a full width of 0.12°, and some strong peaks are labelled, in the conventional cell of S8, by the reflection that adds the most at their top.

### Polymorph S8

DFT's static cell, in P1, has a = 6.772, b = 11.602 and c = 23.664 Å, with α = 87.4°, β = 83.2° and γ = 73.9°. No thermal expansion could be calculated for it, so that cell is used, and a warm sample's lines would shift.

Its harmonic phonons in the learned potential aren't all real as interpolated, so no thermal factors are applied, and the lines at high angles are too strong.

#### The strongest X-ray line, worked through

For 0 0 1, d = 23.4945 Å, so 2θ = 3.76° and sin θ/λ = 0.0213 per Å. Each element's sum is over its atoms in the calculated cell of 56, and holds their phases.

| Element | f (electrons) | Sum, real part | Imaginary part |
| --- | --- | --- | --- |
| N | 6.95 | 1.368 | −4.074 |
| V | 22.84 | −2.484 | 6.876 |
| Se | 33.86 | −6.548 | 18.119 |
| Xe | 53.80 | 2.771 | −7.882 |

Adding f times each sum gives |F| = 340.0 electrons. The line's strength is |F|² times the number of equivalent reflections, 2, times the Lorentz and polarisation factor (1 + cos²2θ)/(sin²θ·cos θ) = 1857.6. Neutrons have the same form without the factor 1 + cos²2θ.

#### Lines

From 2θ = 3.1° to 70°, 182 distinct reflections reach 1% of the strongest for X-rays or for neutrons. These are the 150 strongest. Reflections that overlap are listed apart.

| h k l | d (Å) | 2θ (°) | Equivalents | X-ray F (electrons) | X-ray strength (strongest = 100) | Neutron F (fm) | Neutron strength (strongest = 100) |
| --- | --- | --- | --- | --- | --- | --- | --- |
| 0 0 1 | 23.4945 | 3.76 | 2 | 340.0 | 100.0 | 69.4 | 100.0 |
| 0 0 2 | 11.7473 | 7.52 | 2 | 222.5 | 10.7 | 34.4 | 6.2 |
| 0 1 0 | 11.1475 | 7.92 | 2 | 49.9 | 0.5 | 28.3 | 3.7 |
| 0 1 1 | 10.1228 | 8.73 | 2 | 118.1 | 2.2 | 37.9 | 5.6 |
| 0 1 2 | 8.1395 | 10.86 | 2 | 145.6 | 2.2 | 51.8 | 6.7 |
| 1 0 0 | 6.4674 | 13.68 | 2 | 67.7 | 0.3 | 28.4 | 1.3 |
| 1 0 1 | 6.4201 | 13.78 | 2 | 113.0 | 0.8 | 37.3 | 2.2 |
| 1 1 1 | 6.3735 | 13.88 | 2 | 129.2 | 1.0 | 44.3 | 3.0 |
| 1 1 2 | 5.9241 | 14.94 | 2 | 66.5 | 0.2 | 29.7 | 1.2 |
| 0 2 1 | 5.4392 | 16.28 | 2 | 196.1 | 1.7 | 19.3 | 0.4 |
| 0 2 2 | 5.0614 | 17.51 | 2 | 156.1 | 0.9 | 36.7 | 1.3 |
| −1 1 1 | 4.8384 | 18.32 | 2 | 154.8 | 0.8 | 43.0 | 1.6 |
| 0 2 3 | 4.5694 | 19.41 | 2 | 282.2 | 2.5 | 24.4 | 0.5 |
| 0 2 −3 | 4.5133 | 19.65 | 2 | 198.0 | 1.2 | 37.3 | 1.1 |
| 1 2 3 | 4.3750 | 20.28 | 2 | 229.9 | 1.5 | 42.9 | 1.3 |
| 0 1 −5 | 4.3098 | 20.59 | 2 | 137.9 | 0.5 | 41.8 | 1.2 |
| 0 0 6 | 3.9158 | 22.69 | 2 | 535.5 | 6.5 | 49.9 | 1.5 |
| 1 2 −4 | 3.6148 | 24.61 | 2 | 269.5 | 1.4 | 17.0 | 0.1 |
| 1 3 −1 | 3.6008 | 24.71 | 2 | 494.6 | 4.7 | 92.0 | 4.2 |
| 0 2 −5 | 3.5696 | 24.92 | 2 | 76.7 | 0.1 | 63.2 | 2.0 |
| −1 2 2 | 3.5127 | 25.33 | 2 | 706.2 | 9.0 | 133.1 | 8.4 |
| 1 −2 3 | 3.4542 | 25.77 | 2 | 270.1 | 1.3 | 38.1 | 0.7 |
| 1 3 −2 | 3.4438 | 25.85 | 2 | 756.8 | 9.9 | 130.5 | 7.8 |
| 2 1 1 | 3.3847 | 26.31 | 2 | 257.6 | 1.1 | 52.1 | 1.2 |
| 0 3 3 | 3.3743 | 26.39 | 2 | 68.9 | 0.1 | 80.2 | 2.8 |
| 0 0 7 | 3.3564 | 26.54 | 2 | 1019.3 | 17.0 | 254.2 | 28.1 |
| 2 1 2 | 3.3387 | 26.68 | 2 | 476.1 | 3.7 | 50.4 | 1.1 |
| −1 2 3 | 3.3085 | 26.93 | 2 | 655.7 | 6.8 | 123.5 | 6.4 |
| 2 1 −1 | 3.2735 | 27.22 | 2 | 322.5 | 1.6 | 121.4 | 6.1 |
| 1 3 −3 | 3.2421 | 27.49 | 2 | 301.8 | 1.4 | 55.6 | 1.3 |
| 1 −2 4 | 3.2405 | 27.50 | 2 | 757.7 | 8.7 | 120.9 | 5.9 |
| 1 3 4 | 3.2357 | 27.54 | 2 | 503.2 | 3.8 | 93.1 | 3.5 |
| 2 1 3 | 3.2317 | 27.58 | 2 | 860.4 | 11.2 | 222.5 | 20.0 |
| 0 1 7 | 3.2255 | 27.63 | 2 | 217.1 | 0.7 | 89.8 | 3.2 |
| 0 2 −6 | 3.1846 | 28.00 | 2 | 185.5 | 0.5 | 76.4 | 2.3 |
| 2 1 −2 | 3.1346 | 28.45 | 2 | 391.2 | 2.2 | 127.9 | 6.2 |
| 2 1 4 | 3.0799 | 28.97 | 2 | 121.9 | 0.2 | 69.5 | 1.8 |
| 1 3 5 | 3.0143 | 29.61 | 2 | 746.9 | 7.2 | 154.7 | 8.4 |
| 1 −2 5 | 3.0113 | 29.64 | 2 | 472.6 | 2.9 | 72.0 | 1.8 |
| 0 0 8 | 2.9368 | 30.41 | 2 | 217.7 | 0.6 | 111.9 | 4.2 |
| 0 3 5 | 2.9334 | 30.45 | 2 | 166.8 | 0.3 | 79.2 | 2.1 |
| 2 −1 1 | 2.9129 | 30.67 | 2 | 166.6 | 0.3 | 88.3 | 2.6 |
| 2 1 5 | 2.9024 | 30.78 | 2 | 450.0 | 2.4 | 71.8 | 1.7 |
| 2 −1 0 | 2.9006 | 30.80 | 2 | 222.8 | 0.6 | 63.4 | 1.3 |
| 2 −1 2 | 2.8811 | 31.02 | 2 | 190.3 | 0.4 | 76.6 | 1.9 |
| 2 3 1 | 2.8736 | 31.10 | 2 | 151.3 | 0.3 | 86.4 | 2.4 |
| 0 2 −7 | 2.8588 | 31.26 | 2 | 129.9 | 0.2 | 79.4 | 2.0 |
| 2 3 2 | 2.8476 | 31.39 | 2 | 132.0 | 0.2 | 83.8 | 2.2 |
| −2 1 1 | 2.8457 | 31.41 | 2 | 31.7 | 0.0 | 84.3 | 2.2 |
| 2 −1 3 | 2.8092 | 31.83 | 2 | 84.0 | 0.1 | 73.8 | 1.7 |
| 2 3 −1 | 2.8002 | 31.93 | 2 | 88.4 | 0.1 | 112.7 | 3.9 |
| 2 1 −4 | 2.7784 | 32.19 | 2 | 1112.5 | 13.4 | 226.4 | 15.5 |
| 0 4 −1 | 2.7633 | 32.37 | 2 | 179.8 | 0.3 | 68.5 | 1.4 |
| 0 4 2 | 2.7196 | 32.91 | 2 | 346.0 | 1.2 | 97.8 | 2.8 |
| 2 1 6 | 2.7154 | 32.96 | 2 | 630.6 | 4.1 | 133.2 | 5.1 |
| 2 0 −4 | 2.7088 | 33.04 | 2 | 264.3 | 0.7 | 80.3 | 1.9 |
| 2 3 4 | 2.6858 | 33.33 | 2 | 149.6 | 0.2 | 70.1 | 1.4 |
| 0 4 3 | 2.6365 | 33.98 | 2 | 484.3 | 2.3 | 137.4 | 5.2 |
| 2 2 6 | 2.6354 | 33.99 | 2 | 223.6 | 0.5 | 76.7 | 1.6 |
| 0 4 −3 | 2.6148 | 34.27 | 2 | 380.7 | 1.4 | 70.4 | 1.3 |
| 0 0 9 | 2.6105 | 34.32 | 2 | 121.9 | 0.1 | 83.4 | 1.9 |
| 0 4 4 | 2.5307 | 35.44 | 2 | 401.1 | 1.4 | 123.3 | 3.8 |
| 2 1 7 | 2.5306 | 35.44 | 2 | 475.9 | 2.0 | 121.3 | 3.7 |
| 0 4 −4 | 2.5052 | 35.82 | 2 | 595.3 | 3.0 | 141.9 | 5.0 |
| 2 1 −6 | 2.4126 | 37.24 | 2 | 456.4 | 1.6 | 128.6 | 3.8 |
| 0 4 5 | 2.4109 | 37.27 | 2 | 144.1 | 0.2 | 83.5 | 1.6 |
| 0 4 −5 | 2.3834 | 37.71 | 2 | 492.5 | 1.9 | 146.0 | 4.8 |
| 0 4 −6 | 2.2566 | 39.92 | 2 | 290.0 | 0.6 | 95.2 | 1.8 |
| 2 1 −7 | 2.2452 | 40.13 | 2 | 282.1 | 0.5 | 79.9 | 1.3 |
| 0 5 0 | 2.2295 | 40.43 | 2 | 609.8 | 2.4 | 91.9 | 1.7 |
| 0 5 1 | 2.2223 | 40.56 | 2 | 535.8 | 1.9 | 92.4 | 1.7 |
| 1 3 −8 | 2.2164 | 40.67 | 2 | 545.0 | 1.9 | 83.4 | 1.4 |
| 2 1 9 | 2.1921 | 41.14 | 2 | 711.8 | 3.2 | 146.0 | 4.1 |
| 2 4 6 | 2.1875 | 41.24 | 2 | 99.0 | 0.1 | 94.4 | 1.7 |
| 2 −3 0 | 2.1637 | 41.71 | 2 | 375.7 | 0.9 | 89.4 | 1.5 |
| 0 5 3 | 2.1517 | 41.95 | 2 | 423.3 | 1.1 | 95.3 | 1.7 |
| −2 2 5 | 2.1464 | 42.06 | 2 | 203.0 | 0.2 | 79.0 | 1.2 |
| −2 3 1 | 2.1416 | 42.16 | 2 | 371.3 | 0.8 | 91.0 | 1.5 |
| 2 5 1 | 2.1354 | 42.29 | 2 | 523.6 | 1.6 | 45.2 | 0.4 |
| 2 5 2 | 2.1257 | 42.49 | 2 | 271.0 | 0.4 | 115.9 | 2.4 |
| 2 −3 3 | 2.1221 | 42.57 | 2 | 535.1 | 1.7 | 125.0 | 2.8 |
| 2 5 −1 | 2.1029 | 42.97 | 2 | 405.9 | 0.9 | 115.7 | 2.4 |
| 2 5 3 | 2.0991 | 43.06 | 2 | 392.7 | 0.9 | 81.2 | 1.2 |
| 0 5 4 | 2.0935 | 43.18 | 2 | 235.4 | 0.3 | 87.3 | 1.3 |
| −1 2 9 | 2.0881 | 43.30 | 2 | 652.0 | 2.4 | 144.2 | 3.7 |
| 2 −3 4 | 2.0756 | 43.57 | 2 | 332.9 | 0.6 | 116.0 | 2.3 |
| 2 5 −2 | 2.0630 | 43.85 | 2 | 440.4 | 1.1 | 132.8 | 3.0 |
| 1 3 −9 | 2.0580 | 43.96 | 2 | 497.2 | 1.3 | 76.4 | 1.0 |
| 2 1 10 | 2.0434 | 44.29 | 2 | 468.9 | 1.2 | 90.4 | 1.4 |
| 2 −3 5 | 2.0170 | 44.90 | 2 | 405.0 | 0.9 | 85.8 | 1.2 |
| 3 −1 0 | 2.0162 | 44.92 | 2 | 629.9 | 2.1 | 126.3 | 2.6 |
| 2 5 −3 | 2.0103 | 45.06 | 2 | 385.3 | 0.8 | 89.8 | 1.3 |
| 3 4 1 | 2.0005 | 45.29 | 2 | 503.7 | 1.3 | 119.3 | 2.3 |
| 0 3 10 | 1.9976 | 45.36 | 2 | 171.8 | 0.1 | 95.2 | 1.5 |
| −3 1 1 | 1.9917 | 45.50 | 2 | 420.1 | 0.9 | 87.6 | 1.2 |
| 3 4 0 | 1.9888 | 45.58 | 2 | 544.9 | 1.5 | 122.4 | 2.4 |
| 2 3 −8 | 1.9456 | 46.65 | 2 | 393.2 | 0.7 | 99.5 | 1.5 |
| −1 2 10 | 1.9425 | 46.73 | 2 | 358.1 | 0.6 | 90.2 | 1.3 |
| 2 5 6 | 1.9403 | 46.78 | 2 | 258.9 | 0.3 | 88.6 | 1.2 |
| 0 5 −6 | 1.9267 | 47.13 | 2 | 554.2 | 1.4 | 58.8 | 0.5 |
| 1 3 11 | 1.9124 | 47.51 | 2 | 551.6 | 1.4 | 117.0 | 2.1 |
| 1 −2 11 | 1.9012 | 47.80 | 2 | 552.1 | 1.4 | 66.1 | 0.6 |
| 3 −1 6 | 1.8713 | 48.62 | 2 | 527.5 | 1.2 | 75.7 | 0.8 |
| 0 5 7 | 1.8684 | 48.70 | 2 | 506.3 | 1.1 | 116.8 | 2.0 |
| 2 −4 2 | 1.8656 | 48.78 | 2 | 605.2 | 1.6 | 82.4 | 1.0 |
| 2 6 2 | 1.8429 | 49.42 | 2 | 488.4 | 1.0 | 112.3 | 1.8 |
| 2 6 3 | 1.8258 | 49.91 | 2 | 512.3 | 1.1 | 107.6 | 1.6 |
| 0 0 13 | 1.8073 | 50.46 | 2 | 565.4 | 1.3 | 119.7 | 1.9 |
| 3 4 7 | 1.8013 | 50.63 | 2 | 570.2 | 1.3 | 132.5 | 2.4 |
| 0 5 8 | 1.7871 | 51.07 | 2 | 545.2 | 1.2 | 113.8 | 1.7 |
| 1 3 12 | 1.7865 | 51.09 | 2 | 471.5 | 0.9 | 110.9 | 1.6 |
| 0 3 12 | 1.7416 | 52.50 | 2 | 510.3 | 0.9 | 121.0 | 1.9 |
| 2 1 −11 | 1.7128 | 53.45 | 2 | 519.7 | 0.9 | 134.9 | 2.2 |
| −2 4 5 | 1.7075 | 53.63 | 2 | 557.3 | 1.1 | 123.3 | 1.9 |
| 3 4 −6 | 1.6984 | 53.94 | 2 | 531.0 | 1.0 | 106.1 | 1.4 |
| 2 0 −11 | 1.6978 | 53.96 | 2 | 219.2 | 0.2 | 122.0 | 1.8 |
| 4 2 2 | 1.6923 | 54.15 | 2 | 786.7 | 2.1 | 219.4 | 5.8 |
| 4 2 1 | 1.6909 | 54.20 | 2 | 677.9 | 1.6 | 185.9 | 4.2 |
| 4 2 3 | 1.6850 | 54.41 | 2 | 533.3 | 1.0 | 136.5 | 2.2 |
| 2 2 13 | 1.6595 | 55.31 | 2 | 193.8 | 0.1 | 113.5 | 1.5 |
| −3 1 7 | 1.6559 | 55.44 | 2 | 545.9 | 1.0 | 133.9 | 2.1 |
| 2 5 10 | 1.6487 | 55.71 | 2 | 252.1 | 0.2 | 106.5 | 1.3 |
| 2 −3 10 | 1.6471 | 55.77 | 2 | 372.2 | 0.4 | 116.3 | 1.6 |
| 0 3 13 | 1.6337 | 56.27 | 2 | 400.8 | 0.5 | 113.0 | 1.5 |
| 4 2 −3 | 1.6046 | 57.38 | 2 | 497.6 | 0.7 | 133.7 | 2.0 |
| 2 5 −9 | 1.5844 | 58.18 | 2 | 270.4 | 0.2 | 118.3 | 1.5 |
| 2 2 14 | 1.5638 | 59.02 | 2 | 201.8 | 0.1 | 111.6 | 1.3 |
| 2 6 9 | 1.5630 | 59.05 | 2 | 609.7 | 1.0 | 183.3 | 3.5 |
| −2 4 8 | 1.5408 | 59.99 | 2 | 211.1 | 0.1 | 119.0 | 1.5 |
| 4 2 −5 | 1.5260 | 60.63 | 2 | 287.1 | 0.2 | 131.7 | 1.8 |
| 2 5 −10 | 1.5141 | 61.16 | 2 | 324.8 | 0.3 | 142.7 | 2.0 |
| 2 0 −13 | 1.5081 | 61.43 | 2 | 253.6 | 0.2 | 110.2 | 1.2 |
| 2 6 10 | 1.5071 | 61.47 | 2 | 376.4 | 0.4 | 119.7 | 1.4 |
| 2 −3 12 | 1.5023 | 61.69 | 2 | 375.3 | 0.4 | 156.2 | 2.4 |
| 2 −5 7 | 1.4998 | 61.81 | 2 | 233.0 | 0.1 | 109.4 | 1.2 |
| 4 2 9 | 1.4966 | 61.95 | 2 | 405.1 | 0.4 | 171.0 | 2.9 |
| 4 2 −6 | 1.4819 | 62.64 | 2 | 462.6 | 0.5 | 174.7 | 2.9 |
| 4 4 −5 | 1.4645 | 63.47 | 2 | 141.8 | 0.0 | 111.2 | 1.2 |
| 2 6 11 | 1.4513 | 64.11 | 2 | 291.0 | 0.2 | 137.7 | 1.8 |
| 4 2 10 | 1.4512 | 64.12 | 2 | 483.8 | 0.5 | 166.8 | 2.6 |
| 4 2 −7 | 1.4360 | 64.88 | 2 | 264.9 | 0.2 | 113.6 | 1.2 |
| −4 2 2 | 1.4228 | 65.56 | 2 | 220.3 | 0.1 | 127.5 | 1.5 |
| 4 6 5 | 1.4098 | 66.24 | 2 | 353.8 | 0.3 | 160.1 | 2.3 |
| 2 1 16 | 1.4086 | 66.30 | 2 | 634.6 | 0.9 | 144.1 | 1.8 |
| 4 −2 6 | 1.4046 | 66.52 | 2 | 494.0 | 0.5 | 155.9 | 2.2 |
| 4 6 −2 | 1.4001 | 66.76 | 2 | 345.8 | 0.3 | 142.7 | 1.8 |
| 0 6 −11 | 1.3928 | 67.15 | 2 | 363.1 | 0.3 | 169.3 | 2.5 |
| 4 6 6 | 1.3912 | 67.24 | 2 | 254.0 | 0.1 | 127.7 | 1.4 |
| 4 6 −3 | 1.3793 | 67.90 | 2 | 715.3 | 1.1 | 163.6 | 2.3 |
| 3 4 14 | 1.3595 | 69.03 | 2 | 475.5 | 0.4 | 118.5 | 1.2 |

### Limits

Texture, absorption, anomalous scattering and diffuse scattering are left out. The peaks' angles have no error bar, since the learned potential's relaxed structure is too far from DFT's for their lines to be compared. No thermal factors or expansion could be calculated for S8, since too many of its interpolated phonons in the learned potential are imaginary. The neutron pattern is the nuclei's alone, with no magnetic lines.
